# Simulated properties of SiMo3H22, polymorph S41

The nominal charges in SiMo3H22 are Si +4, Mo +6 and H -1. A structure search gave the polymorphs and their orderings their names. “The learned potential” is the interatomic potential of that search. PET-MAD and PET-OMat are open learned potentials, and are named wherever they're used. Our DFT code, like VASP, is a plane-wave DFT code. These logs supplement a report on the compound, whose other calculations supply the inputs that aren't derived here.

S41, an ordered state, as relaxed in r²SCAN+rVV10 with no U, in fractional coordinates:
P1; a 4.061, b 4.061, c 39.666, α 92.5, β 92.8, γ 90.0
Si 0.373 0.570 0.906
Si 0.960 0.148 0.087
Mo 0.417 0.611 0.000
Mo 0.440 0.132 0.048
Mo 0.891 0.587 0.945
Mo 0.940 0.632 0.048
Mo 0.390 0.086 0.945
Mo 0.914 0.108 0.993
H 0.415 0.109 0.997
H 0.916 0.609 0.997
H 0.442 0.633 0.052
H 0.371 0.066 0.901
H 0.962 0.650 0.092
H 0.889 0.085 0.941
H 0.864 0.568 0.901
H 0.461 0.151 0.092
H 0.518 0.807 0.316
H 0.012 0.528 0.540
H 0.835 0.320 0.458
H 0.464 0.070 0.589
H 0.350 0.992 0.501
H 0.414 0.724 0.328
H 0.891 0.402 0.545
H 0.477 0.861 0.500
H 0.566 0.931 0.582
H 0.962 0.447 0.455
H 0.203 0.473 0.644
H 0.456 0.751 0.413
H 0.401 0.629 0.235
H 0.716 0.984 0.674
H 0.853 0.225 0.366
H 0.831 0.145 0.769
H 0.243 0.640 0.716
H 0.895 0.269 0.275
H 0.546 0.736 0.145
H 0.758 0.128 0.686
H 0.961 0.355 0.374
H 0.882 0.110 0.854
H 0.533 0.756 0.235
H 0.351 0.523 0.807
H 0.905 0.248 0.193
H 0.779 0.006 0.757
H 0.417 0.607 0.147
H 0.287 0.497 0.726
H 0.021 0.155 0.282
H 0.796 0.983 0.843
H 0.331 0.882 0.410
H 0.305 0.647 0.795
H 0.032 0.120 0.196
H 0.181 0.601 0.631
H 0.977 0.164 0.125
H 0.352 0.553 0.868
Si has 1 H at 1.48 Å; Mo has 4 or 5 H at 1.74–2.07 Å; H–H contacts of 0.74–0.75 Å; Mo–Mo contacts of 2.79–2.88 Å.
By those neighbours, no two Si share an anion; the Mo polyhedra share corners and edges with one another and form sheets. All the bonds between cations and anions together form isolated groups and sheets.

A calculation below may use another cell or other axes, or relax the structure again.

## Native point defects in polymorph S41 of SiMo₃H₂₂

### The set-up

The host is state S41. Its space group is P1, with 52 atoms in its smallest cell.

Each defect is put in a supercell of 104 atoms, whose edges are 5.74, 5.74 and 39.67 Å and whose angles are 90.2°, 93.8° and 90.0°. A defect lies 5.74 Å from its nearest image. The supercell's vectors are the rows (−1, −1, 0), (−1, 1, 0) and (0, 0, −1) in the small cell's. The cell is held at the perfect crystal's size and shape, as suits a dilute defect, and all the atoms move, with no symmetry imposed.

The energies are from VASP in r²SCAN+rVV10, with plane waves to 330 eV and lighter PAW datasets than the crystal's own relaxation had, as is usual for supercells. The supercell's k-mesh is 4×4×1, with a Gaussian smearing of 0.1 eV. The atoms are relaxed on it. A mesh with one more point along each axis then gives the energies that are used, and the difference measures their error. VASP's output for the small cell, with these settings, ended as follows.

```
       N       E                     dE             d eps       ncg     rms          rms(c)
...
DAV:  20    -0.321364957829E+03    0.75929E-03   -0.40632E-04  7260   0.836E-02    0.476E-02
DAV:  21    -0.321363349759E+03    0.16081E-02   -0.26496E-04  8930   0.173E-01    0.313E-02
DAV:  22    -0.321362563115E+03    0.78664E-03   -0.59878E-04  7150   0.118E-01    0.595E-02
DAV:  23    -0.321361599125E+03    0.96399E-03   -0.29543E-04  7920   0.141E-01    0.190E-02
DAV:  24    -0.321361011917E+03    0.58721E-03   -0.34999E-04  7450   0.132E-01    0.340E-02
DAV:  25    -0.321360764376E+03    0.24754E-03   -0.61437E-04  7140   0.103E-01    0.147E-02
DAV:  26    -0.321360775482E+03   -0.11106E-04   -0.61912E-04  6930   0.563E-02    0.151E-02
DAV:  27    -0.321360791664E+03   -0.16183E-04   -0.17729E-04  6710   0.206E-02
   1 F= -.32136079E+03 E0= -.32135235E+03  d E =-.168750E-01

  free  energy   TOTEN  =      -321.36079166 eV
  energy  without entropy=     -321.34391667  energy(sigma->0) =     -321.35235417
```

The perfect supercell's runs took 63 min of wall time on 16 CPU cores. VASP's last iterations for it, and its energy in eV, were these.

```
       N       E                     dE             d eps       ncg     rms          rms(c)
...
DAV:   2    -0.642799990210E+03   -0.53160E-02   -0.13882E-01  4272   0.195E+00    0.103E+00
DAV:   3    -0.642776208387E+03    0.23782E-01   -0.42671E-02  4184   0.117E+00    0.244E-01
DAV:   4    -0.642776112687E+03    0.95700E-04   -0.87383E-03  4160   0.339E-01    0.200E-01
DAV:   5    -0.642775834358E+03    0.27833E-03   -0.52353E-03  4072   0.354E-01    0.158E-01
DAV:   6    -0.642775532119E+03    0.30224E-03   -0.11267E-03  3064   0.157E-01    0.108E-01
DAV:   7    -0.642775377740E+03    0.15438E-03   -0.42472E-04  2888   0.120E-01
   1 F= -.64277538E+03 E0= -.64276218E+03  d E =-.263915E-01

  free  energy   TOTEN  =      -642.77537774 eV
  energy  without entropy=     -642.74898625  energy(sigma->0) =     -642.76218200
```

With the second sampling of k, which measures the error of the first, it gave this.

```
   1 F= -.64269448E+03 E0= -.64267173E+03  d E =-.454972E-01
```

With these settings the largest force in the small cell was 0.032 eV/Å, so its atoms were relaxed again, which left 0.057 eV/Å on a 8×8×1 mesh. All the work on the small cell took 13 min of wall time on 60 CPU cores. The perfect supercell's energy is −642.7622 eV, or −6.1804 eV per atom, against −321.3524/52 = −6.1799 from the small cell on that mesh. On the denser mesh the supercell's is −642.6717 eV, which is the one that the defects are compared with. The runs have no spin.

A defect's formation energy is

E_f = E_defect − E_perfect − Σ n_i μ_i,

where n_i atoms of element i are added from a reservoir at the chemical potential μ_i. With no gap to speak of in these runs, the electrons screen any charge, so only neutral cells are needed.

### The chemical potentials

The potentials must add up to the crystal's energy, and mustn't be so high that another phase would grow instead. From the competing phases that the structure search had relaxed in its learned potential, those that bound this region were picked, with the pure elements, and calculated with the supercells' settings. Each takes the form that that potential puts lowest at 0 K, or a nearly equal one, so molecular elements are solids or lone molecules with no thermal energy. A phase whose cell had already been relaxed in DFT, for the crystal's stability, keeps that cell, and only its atoms move.

VASP's last line for each phase is this, with the cell that it's for.

```
Si2Mo6          1 F= -.17541504E+03 E0= -.17540468E+03  d E =-.207271E-01
Si6Mo10         1 F= -.31764683E+03 E0= -.31763069E+03  d E =-.322817E-01
Si2Mo1          1 F= -.44762080E+02 E0= -.44762080E+02  d E =-.365272E-09
Si2             1 F= -.17403130E+02 E0= -.17403130E+02  d E =-.161723E-09
H4              1 F= -.13595970E+02 E0= -.13595970E+02  d E =-.152886E-25
Mo1             1 F= -.25888005E+02 E0= -.25886349E+02  d E =-.331299E-02
```

A phase's energy is its E0 over its atoms, and its formation energy is that less the pure elements' in the same proportions. For the crystal that is −6.1799 − (0.0385 × (−8.7016) + 0.1154 × (−25.8863) + 0.8462 × (−3.3990)) = 0.018 eV per atom.

| Phase | Space group | Energy (eV/atom) | Formation energy (eV/atom) | In the learned potential | Source |
|---|---|---|---|---|---|
| SiMo₃ | Pm-3n | −21.9256 | −0.335 | −0.285 | DFT |
| Si₃Mo₅ | I4/mcm | −19.8519 | −0.410 | −0.371 | DFT |
| Si₂Mo | I4/mmm | −14.9207 | −0.491 | −0.463 | DFT |
| Si | Fd-3m | −8.7016 | 0.000 | 0.000 | DFT |
| H | P6_3/mmc | −3.3990 | 0.000 | 0.000 | DFT |
| Mo | Im-3m | −25.8863 | 0.000 | 0.000 | DFT |
| SiMo₃H₂₂ | P1 | −6.1799 | 0.018 |  | DFT |

With these settings the crystal lies 69 meV per atom above a mixture of SiMo₃ and H, so no chemical potentials make it stable. A choice has to be made, and the one made here is to raise every other phase by those 69 meV per atom. The crystal then just touches that mixture, and the potentials can move only as far as the mixture's own can. This describes a metastable crystal that is kept from splitting, and a potential can exceed its pure element's by that much.

Writing Δμ for a potential less the pure element's, the crystal requires 0.0385 Δμ(Si) + 0.1154 Δμ(Mo) + 0.8462 Δμ(H) = 0.018 eV. The region's corners are these, in eV.

| Δμ(Si) | Δμ(Mo) | Phases that it touches |
|---|---|---|
| −1.27 | 0.07 | SiMo₃, H, Mo |
| −0.71 | −0.12 | SiMo₃, Si₃Mo₅, H |

Two conditions are followed in full, each the mean of the corners at one extreme. Si-rich, where the crystal touches SiMo₃, Si₃Mo₅ and H, has Δμ = −0.71 eV for Si, −0.12 eV for Mo and 0.07 eV for H. Si-poor, where the crystal touches SiMo₃, H and Mo, has Δμ = −1.27 eV for Si, 0.07 eV for Mo and 0.07 eV for H.

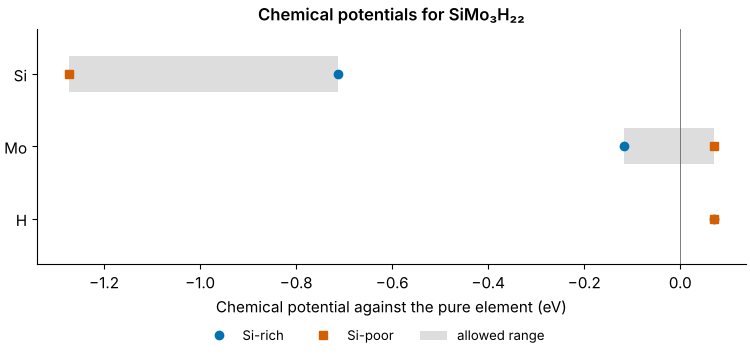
The range over which each element's chemical potential can vary, and its values under the two conditions that are used. The ranges aren't independent, since the potentials must add up to the crystal's own energy.

### Choosing each defect's site

The small cell has 52 distinct sites, and the widest corners of the atoms' Voronoi cells give 8 distinct voids. Its vectors are (4.061, 0.000, 0.000), (−0.001, 4.061, 0.001) and (−1.964, −1.764, 39.578) Å.

| Site | Fractional coordinates | In the small cell | Nearest atom (Å) |
|---|---|---|---|
| Si1 | 0.373 0.570 0.906 | 1 |  |
| Si2 | 0.960 0.148 0.087 | 1 |  |
| Mo1 | 0.417 0.611 0.000 | 1 |  |
| Mo2 | 0.440 0.132 0.048 | 1 |  |
| Mo3 | 0.891 0.587 0.945 | 1 |  |
| Mo4 | 0.940 0.632 0.048 | 1 |  |
| Mo5 | 0.390 0.086 0.945 | 1 |  |
| Mo6 | 0.914 0.108 0.993 | 1 |  |
| H1 | 0.415 0.109 0.997 | 1 |  |
| H2 | 0.916 0.609 0.997 | 1 |  |
| H3 | 0.442 0.633 0.052 | 1 |  |
| H4 | 0.371 0.066 0.901 | 1 |  |
| H5 | 0.962 0.650 0.092 | 1 |  |
| H6 | 0.889 0.085 0.941 | 1 |  |
| H7 | 0.864 0.568 0.901 | 1 |  |
| H8 | 0.461 0.151 0.092 | 1 |  |
| H9 | 0.518 0.807 0.316 | 1 |  |
| H10 | 0.012 0.528 0.540 | 1 |  |
| H11 | 0.835 0.320 0.458 | 1 |  |
| H12 | 0.464 0.070 0.589 | 1 |  |
| H13 | 0.350 0.992 0.501 | 1 |  |
| H14 | 0.414 0.724 0.328 | 1 |  |
| H15 | 0.891 0.402 0.545 | 1 |  |
| H16 | 0.477 0.861 0.500 | 1 |  |
| H17 | 0.566 0.931 0.582 | 1 |  |
| H18 | 0.962 0.447 0.455 | 1 |  |
| H19 | 0.203 0.473 0.644 | 1 |  |
| H20 | 0.456 0.751 0.413 | 1 |  |
| H21 | 0.401 0.629 0.235 | 1 |  |
| H22 | 0.716 0.984 0.674 | 1 |  |
| H23 | 0.853 0.225 0.366 | 1 |  |
| H24 | 0.831 0.145 0.769 | 1 |  |
| H25 | 0.243 0.640 0.716 | 1 |  |
| H26 | 0.895 0.269 0.275 | 1 |  |
| H27 | 0.546 0.736 0.145 | 1 |  |
| H28 | 0.758 0.128 0.686 | 1 |  |
| H29 | 0.961 0.355 0.374 | 1 |  |
| H30 | 0.882 0.110 0.854 | 1 |  |
| H31 | 0.533 0.756 0.235 | 1 |  |
| H32 | 0.351 0.523 0.807 | 1 |  |
| H33 | 0.905 0.248 0.193 | 1 |  |
| H34 | 0.779 0.006 0.757 | 1 |  |
| H35 | 0.417 0.607 0.147 | 1 |  |
| H36 | 0.287 0.497 0.726 | 1 |  |
| H37 | 0.021 0.155 0.282 | 1 |  |
| H38 | 0.796 0.983 0.843 | 1 |  |
| H39 | 0.331 0.882 0.410 | 1 |  |
| H40 | 0.305 0.647 0.795 | 1 |  |
| H41 | 0.032 0.120 0.196 | 1 |  |
| H42 | 0.181 0.601 0.631 | 1 |  |
| H43 | 0.977 0.164 0.125 | 1 |  |
| H44 | 0.352 0.553 0.868 | 1 |  |
| void 1 | 0.672 0.515 0.614 | 1 | 2.17 |
| void 2 | 0.906 0.054 0.625 | 1 | 2.17 |
| void 3 | 0.697 0.317 0.633 | 1 | 2.17 |
| void 4 | 0.243 0.230 0.331 | 1 | 2.14 |
| void 5 | 0.976 0.247 0.595 | 1 | 2.13 |
| void 6 | 0.939 0.506 0.323 | 1 | 2.12 |
| void 7 | 0.858 0.505 0.821 | 1 | 2.11 |
| void 8 | 0.679 0.715 0.628 | 1 | 2.09 |

Every vacancy, interstitial and antisite was first relaxed, shaken and neutral, in the potential PET-MAD, with the far atoms held, and the lowest site of each kind went on to DFT. The table gives the energy that it returned for each, in eV, with a star where the relaxation hadn't ended. The perfect supercell's was −477.325.

| Defect | Sites | Chosen |
|---|---|---|
| Si vacancy | Si1 −469.748; Si2 −469.759 | Si2 |
| Si interstitial | void 1 −477.985*; void 2 −478.077*; void 3 −478.038*; void 4 −478.059*; void 5 −477.922*; void 6 −480.876*; void 7 −481.015*; void 8 −480.258* | void 7 |
| Si-on-Mo antisite | Mo1 −470.842; Mo2 −470.922*; Mo3 −470.712*; Mo4 −471.056*; Mo5 −470.858*; Mo6 −470.875 | Mo4 |
| Si-on-H antisite | H1 −478.061*; H2 −478.148*; H3 −478.667*; H4 −478.449*; H5 −478.451*; H6 −478.647; H7 −478.445*; H8 −478.470*; H9 −476.242; H10 −475.744*; H11 −475.516; H12 −475.993*; H13 −475.892*; H14 −476.107*; H15 −476.068*; H16 −475.509; H17 −476.081*; H18 −476.101*; H19 −476.192*; H20 −475.567; H21 −476.024*; H22 −476.193*; H23 −476.077*; H24 −476.121*; H25 −476.126*; H26 −475.994*; H27 −479.086*; H28 −476.039*; H29 −475.814*; H30 −479.103; H31 −476.039*; H32 −476.518*; H33 −476.533*; H34 −476.044*; H35 −477.450*; H36 −476.095*; H37 −475.986*; H38 −477.410*; H39 −475.958*; H40 −475.518*; H41 −476.649*; H42 −476.078*; H43 −477.410*; H44 −477.473* | H30 |
| Mo vacancy | Mo1 −463.629; Mo2 −463.572*; Mo3 −463.579*; Mo4 −463.860*; Mo5 −463.539; Mo6 −463.657 | Mo4 |
| Mo interstitial | void 1 −487.089*; void 2 −486.629*; void 3 −485.055*; void 4 −485.053*; void 5 −484.594*; void 6 −485.128*; void 7 −486.652*; void 8 −484.970* | void 1 |
| Mo-on-Si antisite | Si1 −481.286; Si2 −481.252 | Si1 |
| Mo-on-H antisite | H1 −480.255*; H2 −480.076*; H3 −483.421; H4 −483.779; H5 −483.805*; H6 −483.445; H7 −483.811*; H8 −483.790; H9 −480.855*; H10 −481.230*; H11 −480.751*; H12 −477.654*; H13 −477.083*; H14 −476.481*; H15 −481.255*; H16 −476.801*; H17 −480.663*; H18 −477.753*; H19 −480.906*; H20 −481.928*; H21 −481.228*; H22 −481.141*; H23 −481.377*; H24 −481.136*; H25 −481.120*; H26 −481.367*; H27 −483.003*; H28 −481.048*; H29 −477.728*; H30 −483.580*; H31 −476.959*; H32 −481.364*; H33 −481.742*; H34 −480.823*; H35 −482.837*; H36 −480.227*; H37 −481.293*; H38 −482.752*; H39 −481.279*; H40 −480.909*; H41 −480.580*; H42 −481.156*; H43 −482.074*; H44 −482.365* | H7 |
| H vacancy | H1 −473.216; H2 −473.217; H3 −473.100; H4 −473.233; H5 −473.242; H6 −473.075; H7 −473.233; H8 −473.245; H9 −470.082; H10 −470.620*; H11 −470.077; H12 −470.595; H13 −470.072; H14 −470.181*; H15 −470.080; H16 −470.081; H17 −470.082; H18 −470.075; H19 −470.082; H20 −470.643*; H21 −470.635*; H22 −470.592*; H23 −470.070; H24 −470.350*; H25 −470.605*; H26 −470.063; H27 −470.687; H28 −470.574*; H29 −470.065; H30 −470.672*; H31 −470.101; H32 −470.896*; H33 −470.365*; H34 −470.672*; H35 −470.685; H36 −470.595*; H37 −470.627*; H38 −470.671*; H39 −470.061; H40 −470.150*; H41 −470.129*; H42 −470.625*; H43 −472.751; H44 −472.684 | H8 |
| H interstitial | void 1 −477.987*; void 2 −477.869; void 3 −477.816; void 4 −477.854; void 5 −477.821; void 6 −477.158*; void 7 −478.656*; void 8 −478.119* | void 7 |
| H-on-Si antisite | Si1 −472.390; Si2 −472.434* | Si2 |
| H-on-Mo antisite | Mo1 −467.278; Mo2 −467.274; Mo3 −467.593*; Mo4 −467.716*; Mo5 −467.260*; Mo6 −467.294 | Mo4 |

Together these 180 relaxations took 11 min of wall time on 60 CPU cores.

### The defects, one by one

Each energy's error bar adds these in quadrature, in this order: its change with the second sampling of k, and the energy that the optimiser still expected to gain, or that of the last three steps where a large force was left. The sum goes up to the next 0.01 eV, unless it's within 0.003 eV of the one below, and is never under 0.01 eV. In VASP's lines F is the free energy and E0 the energy without smearing, which is the one used, and the count of steps starts again whenever the program did.

#### The Si vacancy, on site Si2

##### Charge 0

VASP printed this energy after each step of the relaxation, in eV, and then these last iterations.

```
   1 F= -.63163009E+03 E0= -.63159348E+03  d E =-.732203E-01
   1 F= -.63178376E+03 E0= -.63176287E+03  d E =-.631784E+03
   2 F= -.63173478E+03 E0= -.63171858E+03  d E =-.631735E+03
   3 F= -.63182653E+03 E0= -.63180761E+03  d E =-.631827E+03
   4 F= -.63182890E+03 E0= -.63181192E+03  d E =-.631829E+03
   5 F= -.63183296E+03 E0= -.63181647E+03  d E =-.631833E+03
   6 F= -.63183587E+03 E0= -.63181869E+03  d E =-.631836E+03
   7 F= -.63183873E+03 E0= -.63182172E+03  d E =-.631839E+03
   8 F= -.63178659E+03 E0= -.63177228E+03  d E =-.631787E+03
   9 F= -.63183739E+03 E0= -.63182127E+03  d E =-.631837E+03
  10 F= -.63183903E+03 E0= -.63182306E+03  d E =-.631839E+03
  11 F= -.63184065E+03 E0= -.63182483E+03  d E =-.631841E+03
  12 F= -.63184304E+03 E0= -.63182726E+03  d E =-.631843E+03
  13 F= -.63178609E+03 E0= -.63177261E+03  d E =-.631786E+03
  14 F= -.63184713E+03 E0= -.63183158E+03  d E =-.631847E+03
  15 F= -.63184862E+03 E0= -.63183331E+03  d E =-.631849E+03
  16 F= -.63181796E+03 E0= -.63180310E+03  d E =-.631818E+03
  17 F= -.63185209E+03 E0= -.63183715E+03  d E =-.631852E+03
  18 F= -.63185971E+03 E0= -.63184492E+03  d E =-.631860E+03
  19 F= -.63184216E+03 E0= -.63182733E+03  d E =-.631842E+03
  20 F= -.63187296E+03 E0= -.63185814E+03  d E =-.631873E+03
  21 F= -.63188394E+03 E0= -.63186913E+03  d E =-.631884E+03
  22 F= -.63188876E+03 E0= -.63187388E+03  d E =-.631889E+03
  23 F= -.63190156E+03 E0= -.63188664E+03  d E =-.631902E+03
   1 F= -.63190430E+03 E0= -.63188935E+03  d E =-.298976E-01

       N       E                     dE             d eps       ncg     rms          rms(c)
DAV:   1    -0.631936035157E+03   -0.63194E+03   -0.82238E-01  4224   0.352E+00    0.959E-01
DAV:   2    -0.631967672749E+03   -0.31638E-01   -0.37613E-01  4336   0.329E+00    0.155E+00
DAV:   3    -0.631907195148E+03    0.60478E-01   -0.17742E-01  4224   0.217E+00    0.445E-01
DAV:   4    -0.631906592765E+03    0.60238E-03   -0.32508E-02  4088   0.790E-01    0.380E-01
DAV:   5    -0.631904292700E+03    0.23001E-02   -0.12329E-02  3960   0.580E-01    0.196E-01
DAV:   6    -0.631904299908E+03   -0.72083E-05   -0.18675E-03  4080   0.196E-01
   1 F= -.63190430E+03 E0= -.63188935E+03  d E =-.298976E-01

  free  energy   TOTEN  =      -631.90429991 eV
  energy  without entropy=     -631.87440234  energy(sigma->0) =     -631.88935112
```

It started from PET-MAD's structure, slightly shaken. In 25 steps F fell by 0.27 eV, E0 ended at −631.8894 eV, and the largest force ended at 0.070 eV/Å. The relaxation and the second sampling of k took 121 min of wall time on 16 CPU cores.

Its atoms are H 1 to 88, Si 89 to 91 and Mo 92 to 103. These are the relaxed atoms nearest to the defect, and any others that moved far.

| Atom | From the defect (Å) | Offset x, y, z (Å) | Moved (Å) |
|---|---|---|---|
| H87 | 0.88 | −0.38 0.00 −0.79 | 2.31 |
| H5 | 2.20 | 0.01 −2.18 0.25 | 0.16 |
| H49 | 2.20 | 0.01 2.19 0.25 | 0.17 |
| H8 | 2.32 | 2.31 0.00 0.15 | 0.28 |
| H52 | 2.34 | −2.33 0.00 0.22 | 0.30 |
| Mo95 | 2.43 | 0.02 −1.92 −1.50 | 0.12 |
| Mo101 | 2.44 | 0.02 1.93 −1.50 | 0.11 |
| Mo99 | 2.64 | −2.14 0.00 −1.54 | 0.12 |
| Mo93 | 2.80 | 2.27 0.00 −1.63 | 0.25 |
| H3 | 3.16 | −2.02 −2.01 −1.36 | 0.04 |
| H47 | 3.16 | −2.02 2.02 −1.36 | 0.03 |
| H35 | 3.38 | 1.72 1.71 2.35 | 0.05 |
| H27 | 3.46 | −1.80 −1.84 2.31 | 0.06 |
| Mo103 | 3.72 | 0.03 0.00 −3.72 | 0.05 |

E_defect − E_perfect = −631.8894 − (−642.7622) = 10.873 eV.

With the second sampling of k the same atoms gave this.

```
   1 F= -.63188715E+03 E0= -.63187223E+03  d E =-.298522E-01
```

There the difference is −631.8722 − (−642.6717) = 10.800 eV, which is the one used, as that mesh is denser. The error bar is √(0.073² + 0.002²), which is rounded to 0.08 eV.

Against the pure elements, E_f = 10.800 + (−8.702) = 2.10 ± 0.08 eV. It becomes 2.10 + (−0.71) = 1.39 eV when Si-rich and 2.10 + (−1.27) = 0.83 eV when Si-poor.

#### The Si interstitial, from void 7

##### Charge 0

VASP printed this energy after each step of the relaxation, in eV, and then these last iterations.

```
   1 F= -.64889633E+03 E0= -.64887649E+03  d E =-.396678E-01
   1 F= -.64899970E+03 E0= -.64898493E+03  d E =-.649000E+03
   2 F= -.64916143E+03 E0= -.64914533E+03  d E =-.649161E+03
   3 F= -.64917077E+03 E0= -.64915376E+03  d E =-.649171E+03
   4 F= -.64922240E+03 E0= -.64920623E+03  d E =-.649222E+03
   5 F= -.64923277E+03 E0= -.64921636E+03  d E =-.649233E+03
   6 F= -.64924812E+03 E0= -.64923190E+03  d E =-.649248E+03
   7 F= -.64926139E+03 E0= -.64924541E+03  d E =-.649261E+03
   8 F= -.64926920E+03 E0= -.64925329E+03  d E =-.649269E+03
   9 F= -.64928132E+03 E0= -.64926575E+03  d E =-.649281E+03
  10 F= -.64928948E+03 E0= -.64927442E+03  d E =-.649289E+03
  11 F= -.64929999E+03 E0= -.64928556E+03  d E =-.649300E+03
  12 F= -.64930928E+03 E0= -.64929567E+03  d E =-.649309E+03
  13 F= -.64931881E+03 E0= -.64930494E+03  d E =-.649319E+03
  14 F= -.64932541E+03 E0= -.64931137E+03  d E =-.649325E+03
  15 F= -.64933055E+03 E0= -.64931630E+03  d E =-.649331E+03
  16 F= -.64933377E+03 E0= -.64931966E+03  d E =-.649334E+03
  17 F= -.64934130E+03 E0= -.64932725E+03  d E =-.649341E+03
  18 F= -.64934872E+03 E0= -.64933499E+03  d E =-.649349E+03
  19 F= -.64935735E+03 E0= -.64934383E+03  d E =-.649357E+03
  20 F= -.64936168E+03 E0= -.64934851E+03  d E =-.649362E+03
  21 F= -.64937008E+03 E0= -.64935665E+03  d E =-.649370E+03
  22 F= -.64937199E+03 E0= -.64935860E+03  d E =-.649372E+03
  23 F= -.64937930E+03 E0= -.64936580E+03  d E =-.649379E+03
  24 F= -.64938388E+03 E0= -.64937065E+03  d E =-.649384E+03
  25 F= -.64939118E+03 E0= -.64937813E+03  d E =-.649391E+03
  26 F= -.64939566E+03 E0= -.64938229E+03  d E =-.649396E+03
  27 F= -.64939960E+03 E0= -.64938609E+03  d E =-.649400E+03
  28 F= -.64940200E+03 E0= -.64938876E+03  d E =-.649402E+03
  29 F= -.64940451E+03 E0= -.64939162E+03  d E =-.649405E+03
  30 F= -.64940694E+03 E0= -.64939394E+03  d E =-.649407E+03
  31 F= -.64941052E+03 E0= -.64939742E+03  d E =-.649411E+03
  32 F= -.64941589E+03 E0= -.64940263E+03  d E =-.649416E+03
  33 F= -.64941776E+03 E0= -.64940480E+03  d E =-.649418E+03
  34 F= -.64942171E+03 E0= -.64940877E+03  d E =-.649422E+03
  35 F= -.64942603E+03 E0= -.64941285E+03  d E =-.649426E+03
  36 F= -.64942841E+03 E0= -.64941496E+03  d E =-.649428E+03
  37 F= -.64943308E+03 E0= -.64941978E+03  d E =-.649433E+03
  38 F= -.64943898E+03 E0= -.64942574E+03  d E =-.649439E+03
  39 F= -.64944457E+03 E0= -.64943142E+03  d E =-.649445E+03
  40 F= -.64944999E+03 E0= -.64943697E+03  d E =-.649450E+03
  41 F= -.64945221E+03 E0= -.64943920E+03  d E =-.649452E+03
  42 F= -.64946160E+03 E0= -.64944848E+03  d E =-.649462E+03
  43 F= -.64946602E+03 E0= -.64945270E+03  d E =-.649466E+03
  44 F= -.64947334E+03 E0= -.64946010E+03  d E =-.649473E+03
  45 F= -.64947884E+03 E0= -.64946561E+03  d E =-.649479E+03
  46 F= -.64948193E+03 E0= -.64946873E+03  d E =-.649482E+03
  47 F= -.64948567E+03 E0= -.64947265E+03  d E =-.649486E+03
  48 F= -.64948726E+03 E0= -.64947433E+03  d E =-.649487E+03
  49 F= -.64948962E+03 E0= -.64947671E+03  d E =-.649490E+03
  50 F= -.64949226E+03 E0= -.64947904E+03  d E =-.649492E+03
   1 F= -.64949629E+03 E0= -.64948304E+03  d E =-.265147E-01

       N       E                     dE             d eps       ncg     rms          rms(c)
...
DAV:  11    -0.649500230642E+03    0.17209E-02   -0.70898E-04  3320   0.176E-01    0.108E-01
DAV:  12    -0.649499042661E+03    0.11880E-02   -0.82992E-04  3552   0.138E-01    0.967E-02
DAV:  13    -0.649498441753E+03    0.60091E-03   -0.67944E-04  3192   0.885E-02    0.508E-02
DAV:  14    -0.649497228132E+03    0.12136E-02   -0.37893E-04  3208   0.146E-01    0.353E-02
DAV:  15    -0.649496474255E+03    0.75388E-03   -0.87409E-04  3480   0.138E-01    0.333E-02
DAV:  16    -0.649496292593E+03    0.18166E-03   -0.10124E-03  3088   0.834E-02
   1 F= -.64949629E+03 E0= -.64948304E+03  d E =-.265147E-01

  free  energy   TOTEN  =      -649.49629259 eV
  energy  without entropy=     -649.46977786  energy(sigma->0) =     -649.48303523
```

It started from PET-MAD's structure, slightly shaken. In 52 steps F fell by 0.60 eV, E0 ended at −649.4830 eV, and the largest force ended at 0.052 eV/Å. The relaxation and the second sampling of k took 166 min of wall time on 16 CPU cores.

Its atoms are H 1 to 88, Si 89 to 93 and Mo 94 to 105. These are the relaxed atoms nearest to the defect, and any others that moved far.

| Atom | From the defect (Å) | Offset x, y, z (Å) | Moved (Å) |
|---|---|---|---|
| Si93 (the defect's) | 0.00 | 0.00 0.00 0.00 |  |
| H38 | 1.51 | −1.14 −0.76 0.64 | 3.00 |
| H74 | 1.51 | 1.16 −0.79 0.57 | 0.91 |
| H88 | 1.58 | 0.03 1.14 1.09 | 0.50 |
| Si91 | 2.72 | 0.02 0.46 2.68 | 0.40 |
| H48 | 2.98 | 0.02 −1.63 2.50 | 0.44 |
| H82 | 3.12 | 0.48 2.87 −1.11 | 1.61 |
| H76 | 3.18 | −1.90 1.75 −1.85 | 2.14 |
| H7 | 3.26 | −2.07 0.53 2.46 | 0.31 |
| H51 | 3.28 | 2.11 0.53 2.45 | 0.39 |
| H40 | 3.31 | −1.38 −2.40 −1.82 | 1.23 |
| H68 | 3.49 | 0.58 0.05 −3.44 | 1.66 |
| H84 | 3.58 | 1.63 −2.15 −2.35 | 2.33 |
| H30 | 3.59 | −3.38 −0.47 −1.12 | 2.07 |
| H32 | 3.66 | 3.04 1.01 −1.77 | 1.04 |
| H44 | 3.69 | 0.02 −3.51 1.13 | 0.31 |
| H78 | 4.09 | 0.56 −0.40 −4.03 | 1.62 |
| Si89 | 4.40 | 0.02 −3.54 2.62 | 0.33 |
| H24 | 4.48 | −2.43 −0.70 −3.69 | 0.77 |
| Mo104 | 4.50 | 0.02 −1.55 4.22 | 0.38 |
| Mo96 | 4.69 | −2.02 0.51 4.20 | 0.35 |
| Mo102 | 4.70 | 2.05 0.51 4.20 | 0.35 |
| H6 | 4.77 | −2.02 −1.52 4.05 | 0.35 |
| H50 | 4.79 | 2.05 −1.52 4.05 | 0.36 |

These pairs are much closer than any of their kind in the perfect crystal: Si–Si at 2.72 Å.

E_defect − E_perfect = −649.4830 − (−642.7622) = −6.721 eV.

With the second sampling of k the same atoms gave this.

```
   1 F= -.64941262E+03 E0= -.64938962E+03  d E =-.459893E-01
```

There the difference is −649.3896 − (−642.6717) = −6.718 eV, which is the one used, as that mesh is denser. The error bar is √(0.003² + 0.003²), which is rounded to 0.01 eV.

Against the pure elements, E_f = −6.718 − (−8.702) = 1.98 ± 0.01 eV. It becomes 1.98 − (−0.71) = 2.70 eV when Si-rich and 1.98 − (−1.27) = 3.26 eV when Si-poor.

#### The Si-on-Mo antisite, on site Mo4

##### Charge 0

VASP printed this energy after each step of the relaxation, in eV, and then these last iterations.

```
   1 F= -.62427277E+03 E0= -.62425459E+03  d E =-.363463E-01
   1 F= -.62443203E+03 E0= -.62441684E+03  d E =-.624432E+03
   2 F= -.62450345E+03 E0= -.62448878E+03  d E =-.624503E+03
   3 F= -.62455102E+03 E0= -.62453667E+03  d E =-.624551E+03
   4 F= -.62458093E+03 E0= -.62456668E+03  d E =-.624581E+03
   5 F= -.62459907E+03 E0= -.62458441E+03  d E =-.624599E+03
   6 F= -.62461172E+03 E0= -.62459656E+03  d E =-.624612E+03
   7 F= -.62461695E+03 E0= -.62460128E+03  d E =-.624617E+03
   8 F= -.62462094E+03 E0= -.62460493E+03  d E =-.624621E+03
   9 F= -.62462185E+03 E0= -.62460574E+03  d E =-.624622E+03
  10 F= -.62462397E+03 E0= -.62460786E+03  d E =-.624624E+03
  11 F= -.62462546E+03 E0= -.62460960E+03  d E =-.624625E+03
  12 F= -.62462650E+03 E0= -.62461089E+03  d E =-.624627E+03
  13 F= -.62462794E+03 E0= -.62461240E+03  d E =-.624628E+03
  14 F= -.62462822E+03 E0= -.62461265E+03  d E =-.624628E+03
  15 F= -.62462945E+03 E0= -.62461392E+03  d E =-.624629E+03
  16 F= -.62463004E+03 E0= -.62461462E+03  d E =-.624630E+03
  17 F= -.62463127E+03 E0= -.62461583E+03  d E =-.624631E+03
  18 F= -.62463127E+03 E0= -.62461560E+03  d E =-.624631E+03
   1 F= -.62463364E+03 E0= -.62461802E+03  d E =-.312503E-01

       N       E                     dE             d eps       ncg     rms          rms(c)
...
DAV:  11    -0.624637936916E+03    0.13189E-02   -0.24851E-04  2968   0.129E-01    0.634E-02
DAV:  12    -0.624636854104E+03    0.10828E-02   -0.38555E-04  3160   0.116E-01    0.570E-02
DAV:  13    -0.624635953844E+03    0.90026E-03   -0.35940E-04  3120   0.116E-01    0.433E-02
DAV:  14    -0.624634429724E+03    0.15241E-02   -0.51316E-04  3360   0.199E-01    0.281E-02
DAV:  15    -0.624633759570E+03    0.67015E-03   -0.12349E-03  3376   0.145E-01    0.333E-02
DAV:  16    -0.624633640689E+03    0.11888E-03   -0.13248E-03  2928   0.904E-02
   1 F= -.62463364E+03 E0= -.62461802E+03  d E =-.312503E-01

  free  energy   TOTEN  =      -624.63364069 eV
  energy  without entropy=     -624.60239041  energy(sigma->0) =     -624.61801555
```

It started from PET-MAD's structure, slightly shaken. In 20 steps F fell by 0.36 eV, E0 ended at −624.6180 eV, and the largest force ended at 0.046 eV/Å. The relaxation and the second sampling of k took 72 min of wall time on 16 CPU cores.

Its atoms are H 1 to 88, Si 89 to 93 and Mo 94 to 104. These are the relaxed atoms nearest to the defect, and any others that moved far.

| Atom | From the defect (Å) | Offset x, y, z (Å) | Moved (Å) |
|---|---|---|---|
| Si93 (the defect's) | 0.00 | 0.00 0.00 0.00 | 0.41 |
| H46 | 1.88 | −0.15 −0.01 −1.87 | 0.34 |
| H3 | 2.32 | 2.21 0.50 0.50 | 0.49 |
| Mo95 | 2.46 | −1.71 1.68 0.53 | 0.45 |
| Mo94 | 2.46 | 2.07 0.04 −1.34 | 0.19 |
| Mo101 | 2.47 | −1.80 −1.61 0.53 | 0.44 |
| H49 | 2.53 | 1.51 −1.17 1.66 | 1.91 |
| Mo104 | 2.64 | 0.06 −2.02 −1.70 | 0.06 |
| H47 | 2.66 | −2.33 0.05 1.28 | 0.82 |
| Mo99 | 2.67 | 0.03 2.08 −1.67 | 0.10 |
| Mo100 | 2.72 | −2.04 0.02 −1.79 | 0.30 |
| Si92 | 2.79 | 0.15 −2.02 1.92 | 0.06 |
| H8 | 2.88 | −1.31 1.35 2.18 | 0.94 |
| Si90 | 2.99 | 0.25 2.20 2.00 | 0.22 |
| H52 | 3.28 | −1.77 −1.60 2.25 | 0.46 |
| H79 | 5.21 | −2.16 −0.17 4.74 | 0.44 |

These pairs are much closer than any of their kind in the perfect crystal: Si–Si at 2.79 Å.

E_defect − E_perfect = −624.6180 − (−642.7622) = 18.144 eV.

With the second sampling of k the same atoms gave this.

```
   1 F= -.62457370E+03 E0= -.62455233E+03  d E =-.427512E-01
```

There the difference is −624.5523 − (−642.6717) = 18.119 eV, which is the one used, as that mesh is denser. The error bar is √(0.025² + 0.004²), which is rounded to 0.03 eV.

Against the pure elements, E_f = 18.119 − (−8.702) + (−25.886) = 0.93 ± 0.03 eV. It becomes 0.93 − (−0.71) + (−0.12) = 1.53 eV when Si-rich and 0.93 − (−1.27) + (0.07) = 2.28 eV when Si-poor.

#### The Si-on-H antisite, on site H30

##### Charge 0

VASP printed this energy after each step of the relaxation, in eV, and then these last iterations.

```
   1 F= -.64692604E+03 E0= -.64690776E+03  d E =-.365726E-01
   1 F= -.64697128E+03 E0= -.64695695E+03  d E =-.646971E+03
   2 F= -.64722041E+03 E0= -.64720179E+03  d E =-.647220E+03
   3 F= -.64723606E+03 E0= -.64721571E+03  d E =-.647236E+03
   4 F= -.64728218E+03 E0= -.64726162E+03  d E =-.647282E+03
   5 F= -.64729472E+03 E0= -.64727468E+03  d E =-.647295E+03
   6 F= -.64732181E+03 E0= -.64730394E+03  d E =-.647322E+03
   7 F= -.64733767E+03 E0= -.64732616E+03  d E =-.647338E+03
   8 F= -.64734516E+03 E0= -.64733177E+03  d E =-.647345E+03
   9 F= -.64734640E+03 E0= -.64733225E+03  d E =-.647346E+03
  10 F= -.64734945E+03 E0= -.64733682E+03  d E =-.647349E+03
  11 F= -.64735025E+03 E0= -.64733784E+03  d E =-.647350E+03
  12 F= -.64735115E+03 E0= -.64733884E+03  d E =-.647351E+03
  13 F= -.64735195E+03 E0= -.64733991E+03  d E =-.647352E+03
  14 F= -.64735251E+03 E0= -.64734037E+03  d E =-.647353E+03
  15 F= -.64734070E+03 E0= -.64732697E+03  d E =-.647341E+03
  16 F= -.64735255E+03 E0= -.64733996E+03  d E =-.647353E+03
   1 F= -.64735379E+03 E0= -.64734175E+03  d E =-.240772E-01

       N       E                     dE             d eps       ncg     rms          rms(c)
...
DAV:  10    -0.647357258588E+03    0.11859E-02   -0.38725E-04  3008   0.136E-01    0.515E-02
DAV:  11    -0.647355905104E+03    0.13535E-02   -0.54996E-04  3384   0.140E-01    0.476E-02
DAV:  12    -0.647355123068E+03    0.78204E-03   -0.83499E-04  3224   0.112E-01    0.393E-02
DAV:  13    -0.647353954743E+03    0.11683E-02   -0.62534E-04  3592   0.194E-01    0.338E-02
DAV:  14    -0.647353663617E+03    0.29113E-03   -0.20968E-03  3392   0.153E-01    0.191E-02
DAV:  15    -0.647353789174E+03   -0.12556E-03   -0.19823E-03  2760   0.771E-02
   1 F= -.64735379E+03 E0= -.64734175E+03  d E =-.240772E-01

  free  energy   TOTEN  =      -647.35378917 eV
  energy  without entropy=     -647.32971201  energy(sigma->0) =     -647.34175059
```

It started from PET-MAD's structure, slightly shaken. In 18 steps F fell by 0.43 eV, E0 ended at −647.3418 eV, and the largest force ended at 0.142 eV/Å. The relaxation and the second sampling of k took 80 min of wall time on 16 CPU cores.

Its atoms are H 1 to 87, Si 88 to 92 and Mo 93 to 104. These are the relaxed atoms nearest to the defect, and any others that moved far.

| Atom | From the defect (Å) | Offset x, y, z (Å) | Moved (Å) |
|---|---|---|---|
| Si90 (the defect's) | 0.00 | 0.00 0.00 0.00 | 2.09 |
| H38 | 1.48 | 0.00 0.00 −1.48 | 1.08 |
| H50 | 1.89 | 0.00 0.00 1.89 | 0.49 |
| H51 | 2.19 | 0.00 2.18 −0.19 | 0.15 |
| H48 | 2.19 | −2.18 −0.01 −0.20 | 0.16 |
| H4 | 2.20 | 2.19 −0.01 −0.20 | 0.16 |
| H7 | 2.20 | 0.00 −2.19 −0.20 | 0.16 |
| Mo101 | 2.54 | 0.00 2.01 1.54 | 0.02 |
| Mo103 | 2.54 | −2.02 −0.01 1.54 | 0.02 |
| Mo97 | 2.54 | 2.02 −0.01 1.54 | 0.02 |
| Mo95 | 2.54 | 0.00 −2.03 1.54 | 0.02 |
| Si91 | 2.87 | −2.03 2.03 0.07 | 0.06 |
| Si88 | 2.87 | 2.03 2.02 0.07 | 0.06 |
| H87 | 3.20 | −2.03 2.02 −1.42 | 0.06 |

These pairs are much closer than any of their kind in the perfect crystal: Si–Si at 2.87 Å and Si–Si at 2.87 Å.

E_defect − E_perfect = −647.3418 − (−642.7622) = −4.580 eV.

With the second sampling of k the same atoms gave this.

```
   1 F= -.64736342E+03 E0= -.64735088E+03  d E =-.250882E-01
```

There the difference is −647.3509 − (−642.6717) = −4.679 eV, which is the one used, as that mesh is denser. The error bar is √(0.100² + 0.001²), which is rounded to 0.10 eV.

Against the pure elements, E_f = −4.679 − (−8.702) + (−3.399) = 0.62 ± 0.10 eV. It becomes 0.62 − (−0.71) + (0.07) = 1.40 eV when Si-rich and 0.62 − (−1.27) + (0.07) = 1.97 eV when Si-poor.

#### The Mo vacancy, on site Mo4

##### Charge 0

VASP printed this energy after each step of the relaxation, in eV, and then these last iterations.

```
   1 F= -.61445999E+03 E0= -.61444350E+03  d E =-.329693E-01
   1 F= -.61459708E+03 E0= -.61458186E+03  d E =-.614597E+03
   2 F= -.61463415E+03 E0= -.61461922E+03  d E =-.614634E+03
   3 F= -.61468278E+03 E0= -.61466760E+03  d E =-.614683E+03
   4 F= -.61470865E+03 E0= -.61469354E+03  d E =-.614709E+03
   5 F= -.61473947E+03 E0= -.61472504E+03  d E =-.614739E+03
   6 F= -.61475651E+03 E0= -.61474147E+03  d E =-.614757E+03
   7 F= -.61477086E+03 E0= -.61475518E+03  d E =-.614771E+03
   8 F= -.61478349E+03 E0= -.61476745E+03  d E =-.614783E+03
   9 F= -.61478897E+03 E0= -.61477297E+03  d E =-.614789E+03
  10 F= -.61479166E+03 E0= -.61477580E+03  d E =-.614792E+03
  11 F= -.61479556E+03 E0= -.61477958E+03  d E =-.614796E+03
  12 F= -.61479868E+03 E0= -.61478260E+03  d E =-.614799E+03
  13 F= -.61480118E+03 E0= -.61478504E+03  d E =-.614801E+03
  14 F= -.61480317E+03 E0= -.61478681E+03  d E =-.614803E+03
  15 F= -.61480420E+03 E0= -.61478767E+03  d E =-.614804E+03
  16 F= -.61480490E+03 E0= -.61478815E+03  d E =-.614805E+03
  17 F= -.61480617E+03 E0= -.61478918E+03  d E =-.614806E+03
  18 F= -.61480738E+03 E0= -.61479018E+03  d E =-.614807E+03
  19 F= -.61480850E+03 E0= -.61479128E+03  d E =-.614809E+03
  20 F= -.61480972E+03 E0= -.61479293E+03  d E =-.614810E+03
   1 F= -.61481177E+03 E0= -.61479515E+03  d E =-.332477E-01

       N       E                     dE             d eps       ncg     rms          rms(c)
...
DAV:   5    -0.614813692886E+03    0.79311E-02   -0.43809E-02  4000   0.102E+00    0.318E-01
DAV:   6    -0.614813446808E+03    0.24608E-03   -0.63114E-03  4028   0.382E-01    0.244E-01
DAV:   7    -0.614812924767E+03    0.52204E-03   -0.29360E-03  4000   0.340E-01    0.159E-01
DAV:   8    -0.614812177850E+03    0.74692E-03   -0.17227E-03  3824   0.259E-01    0.610E-02
DAV:   9    -0.614811946166E+03    0.23168E-03   -0.31571E-04  2536   0.983E-02    0.430E-02
DAV:  10    -0.614811773840E+03    0.17233E-03   -0.15076E-04  2224   0.729E-02
   1 F= -.61481177E+03 E0= -.61479515E+03  d E =-.332477E-01

  free  energy   TOTEN  =      -614.81177384 eV
  energy  without entropy=     -614.77852619  energy(sigma->0) =     -614.79515001
```

It started from PET-MAD's structure, slightly shaken. In 22 steps F fell by 0.35 eV, E0 ended at −614.7952 eV, and the largest force ended at 0.044 eV/Å. The relaxation and the second sampling of k took 81 min of wall time on 16 CPU cores.

Its atoms are H 1 to 88, Si 89 to 92 and Mo 93 to 103. These are the relaxed atoms nearest to the defect, and any others that moved far.

| Atom | From the defect (Å) | Offset x, y, z (Å) | Moved (Å) |
|---|---|---|---|
| H49 | 1.77 | 1.10 −1.01 0.96 | 1.69 |
| H46 | 1.96 | 0.03 −0.01 −1.96 | 0.10 |
| H3 | 2.08 | 2.08 −0.05 −0.13 | 0.28 |
| H47 | 2.12 | −2.12 −0.12 0.13 | 0.15 |
| Si92 | 2.34 | −0.16 −2.00 1.20 | 0.36 |
| Mo100 | 2.63 | 1.80 1.91 −0.08 | 0.26 |
| Mo94 | 2.68 | −1.88 1.91 0.00 | 0.21 |
| Mo99 | 2.71 | −2.00 −0.03 −1.83 | 0.11 |
| H8 | 2.77 | −1.56 1.53 1.70 | 0.70 |
| H52 | 2.79 | 1.57 1.61 1.66 | 0.63 |
| Si90 | 2.82 | −0.01 2.28 1.66 | 0.27 |
| Mo103 | 2.82 | 0.00 −2.02 −1.97 | 0.18 |
| Mo93 | 2.87 | 2.03 −0.03 −2.03 | 0.11 |
| Mo98 | 3.06 | −0.02 2.07 −2.25 | 0.10 |
| H87 | 3.18 | −0.20 −1.72 2.67 | 0.50 |
| H71 | 4.30 | −2.05 0.39 3.76 | 0.30 |
| H79 | 4.91 | −2.37 −0.02 4.30 | 0.48 |

E_defect − E_perfect = −614.7952 − (−642.7622) = 27.967 eV.

With the second sampling of k the same atoms gave this.

```
   1 F= -.61475139E+03 E0= -.61472584E+03  d E =-.511138E-01
```

There the difference is −614.7258 − (−642.6717) = 27.946 eV, which is the one used, as that mesh is denser. The error bar is √(0.021² + 0.001²), which is rounded to 0.02 eV.

Against the pure elements, E_f = 27.946 + (−25.886) = 2.06 ± 0.02 eV. It becomes 2.06 + (−0.12) = 1.94 eV when Si-rich and 2.06 + (0.07) = 2.13 eV when Si-poor.

#### The Mo interstitial, from void 1

##### Charge 0

VASP printed this energy after each step of the relaxation, in eV, and then these last iterations.

```
   1 F= -.66650327E+03 E0= -.66648387E+03  d E =-.387930E-01
   1 F= -.66592387E+03 E0= -.66591089E+03  d E =-.665924E+03
   2 F= -.66664699E+03 E0= -.66663498E+03  d E =-.666647E+03
   3 F= -.66655893E+03 E0= -.66654860E+03  d E =-.666559E+03
   4 F= -.66672917E+03 E0= -.66671709E+03  d E =-.666729E+03
   5 F= -.66676737E+03 E0= -.66675495E+03  d E =-.666767E+03
   6 F= -.66678218E+03 E0= -.66676825E+03  d E =-.666782E+03
   7 F= -.66679616E+03 E0= -.66678288E+03  d E =-.666796E+03
   8 F= -.66678328E+03 E0= -.66677101E+03  d E =-.666783E+03
   9 F= -.66680828E+03 E0= -.66679517E+03  d E =-.666808E+03
  10 F= -.66680846E+03 E0= -.66679525E+03  d E =-.666808E+03
  11 F= -.66681311E+03 E0= -.66680016E+03  d E =-.666813E+03
  12 F= -.66681383E+03 E0= -.66680093E+03  d E =-.666814E+03
  13 F= -.66681718E+03 E0= -.66680422E+03  d E =-.666817E+03
  14 F= -.66681859E+03 E0= -.66680536E+03  d E =-.666819E+03
  15 F= -.66682047E+03 E0= -.66680730E+03  d E =-.666820E+03
  16 F= -.66678635E+03 E0= -.66677370E+03  d E =-.666786E+03
  17 F= -.66682278E+03 E0= -.66680984E+03  d E =-.666823E+03
  18 F= -.66682411E+03 E0= -.66681127E+03  d E =-.666824E+03
  19 F= -.66682373E+03 E0= -.66681057E+03  d E =-.666824E+03
  20 F= -.66682759E+03 E0= -.66681463E+03  d E =-.666828E+03
  21 F= -.66682423E+03 E0= -.66681151E+03  d E =-.666824E+03
  22 F= -.66683392E+03 E0= -.66682100E+03  d E =-.666834E+03
  23 F= -.66683680E+03 E0= -.66682404E+03  d E =-.666837E+03
  24 F= -.66684022E+03 E0= -.66682774E+03  d E =-.666840E+03
  25 F= -.66684698E+03 E0= -.66683416E+03  d E =-.666847E+03
  26 F= -.66685058E+03 E0= -.66683748E+03  d E =-.666851E+03
  27 F= -.66685268E+03 E0= -.66683945E+03  d E =-.666853E+03
  28 F= -.66685636E+03 E0= -.66684306E+03  d E =-.666856E+03
  29 F= -.66685608E+03 E0= -.66684296E+03  d E =-.666856E+03
  30 F= -.66686267E+03 E0= -.66684964E+03  d E =-.666863E+03
  31 F= -.66686379E+03 E0= -.66685080E+03  d E =-.666864E+03
  32 F= -.66686712E+03 E0= -.66685405E+03  d E =-.666867E+03
  33 F= -.66685674E+03 E0= -.66684340E+03  d E =-.666857E+03
  34 F= -.66687215E+03 E0= -.66685885E+03  d E =-.666872E+03
  35 F= -.66687439E+03 E0= -.66686135E+03  d E =-.666874E+03
  36 F= -.66687566E+03 E0= -.66686252E+03  d E =-.666876E+03
  37 F= -.66687832E+03 E0= -.66686507E+03  d E =-.666878E+03
  38 F= -.66688177E+03 E0= -.66686850E+03  d E =-.666882E+03
   1 F= -.66688717E+03 E0= -.66687389E+03  d E =-.265515E-01
   1 F= -.66685672E+03 E0= -.66684334E+03  d E =-.267516E-01
   1 F= -.66688653E+03 E0= -.66687340E+03  d E =-.262630E-01

       N       E                     dE             d eps       ncg     rms          rms(c)
...
DAV:  16    -0.666893599903E+03    0.17207E-02   -0.27594E-03  3608   0.157E-01    0.801E-02
DAV:  17    -0.666891216502E+03    0.23834E-02   -0.59997E-04  3304   0.148E-01    0.628E-02
DAV:  18    -0.666887594107E+03    0.36224E-02   -0.20636E-03  4064   0.292E-01    0.565E-02
DAV:  19    -0.666886929796E+03    0.66431E-03   -0.40744E-03  3680   0.183E-01    0.465E-02
DAV:  20    -0.666886506107E+03    0.42369E-03   -0.15038E-03  3216   0.142E-01    0.352E-02
DAV:  21    -0.666886527082E+03   -0.20975E-04   -0.19644E-03  2968   0.817E-02
   1 F= -.66688653E+03 E0= -.66687340E+03  d E =-.262630E-01

  free  energy   TOTEN  =      -666.88652708 eV
  energy  without entropy=     -666.86026410  energy(sigma->0) =     -666.87339559
```

It started from PET-MAD's structure, slightly shaken. In 42 steps F fell by 0.38 eV, E0 ended at −666.8734 eV, and the largest force ended at 0.069 eV/Å. The relaxation and the second sampling of k took 105 min of wall time on 16 CPU cores.

Its atoms are H 1 to 88, Si 89 to 92 and Mo 93 to 105. These are the relaxed atoms nearest to the defect, and any others that moved far.

| Atom | From the defect (Å) | Offset x, y, z (Å) | Moved (Å) |
|---|---|---|---|
| Mo105 (the defect's) | 0.00 | 0.00 0.00 0.00 |  |
| H72 | 1.80 | −0.17 −0.83 1.59 | 1.24 |
| H42 | 1.80 | 1.76 0.26 −0.27 | 0.43 |
| H19 | 1.80 | 1.72 −0.45 0.30 | 0.50 |
| H22 | 1.80 | −0.17 −1.51 0.98 | 1.17 |
| H17 | 1.81 | 0.30 −1.29 −1.23 | 1.50 |
| H28 | 1.81 | 0.29 1.57 0.85 | 1.42 |
| H56 | 1.81 | −0.60 −1.13 −1.28 | 0.90 |
| H66 | 1.81 | 0.19 0.97 1.52 | 0.69 |
| H86 | 1.81 | −1.79 −0.22 −0.21 | 0.44 |
| H12 | 1.81 | −0.39 1.15 −1.34 | 1.11 |
| H63 | 1.81 | −1.71 0.41 0.44 | 0.80 |
| H61 | 1.82 | 0.51 1.09 −1.36 | 1.10 |
| H59 | 3.68 | 1.82 −0.36 −3.18 | 0.74 |
| H25 | 3.75 | 2.53 −0.36 2.74 | 0.84 |
| H69 | 3.78 | −2.27 −0.29 3.01 | 0.71 |
| H54 | 4.08 | −2.67 −0.14 −3.07 | 0.66 |
| H80 | 4.34 | −2.33 −0.75 3.59 | 0.75 |
| H10 | 4.40 | 2.14 −0.25 −3.84 | 0.60 |
| H36 | 4.42 | 2.87 −0.75 3.28 | 0.73 |
| H15 | 4.52 | −3.25 −0.61 −3.08 | 0.53 |
| H34 | 4.66 | 0.09 0.95 4.56 | 0.76 |
| H60 | 5.00 | −0.29 0.99 −4.90 | 0.61 |
| H78 | 5.15 | 0.10 −2.36 4.57 | 0.40 |

E_defect − E_perfect = −666.8734 − (−642.7622) = −24.111 eV.

With the second sampling of k the same atoms gave this.

```
   1 F= -.66680521E+03 E0= -.66678240E+03  d E =-.456200E-01
```

There the difference is −666.7824 − (−642.6717) = −24.111 eV, which is the one used, as that mesh is denser. The error bar is √(0.001² + 0.001²), which is rounded to 0.01 eV.

Against the pure elements, E_f = −24.111 − (−25.886) = 1.78 ± 0.01 eV. It becomes 1.78 − (−0.12) = 1.89 eV when Si-rich and 1.78 − (0.07) = 1.71 eV when Si-poor.

#### The Mo-on-Si antisite, on site Si1

##### Charge 0

VASP printed this energy after each step of the relaxation, in eV, and then these last iterations.

```
   1 F= -.65741444E+03 E0= -.65740431E+03  d E =-.202537E-01
   1 F= -.65752324E+03 E0= -.65751071E+03  d E =-.657523E+03
   2 F= -.65763991E+03 E0= -.65762823E+03  d E =-.657640E+03
   3 F= -.65766931E+03 E0= -.65765747E+03  d E =-.657669E+03
   4 F= -.65769001E+03 E0= -.65767801E+03  d E =-.657690E+03
   5 F= -.65769699E+03 E0= -.65768513E+03  d E =-.657697E+03
   6 F= -.65770344E+03 E0= -.65769164E+03  d E =-.657703E+03
   7 F= -.65770874E+03 E0= -.65769687E+03  d E =-.657709E+03
   8 F= -.65771421E+03 E0= -.65770235E+03  d E =-.657714E+03
   9 F= -.65771720E+03 E0= -.65770542E+03  d E =-.657717E+03
  10 F= -.65772023E+03 E0= -.65770850E+03  d E =-.657720E+03
  11 F= -.65772115E+03 E0= -.65770943E+03  d E =-.657721E+03
  12 F= -.65772360E+03 E0= -.65771185E+03  d E =-.657724E+03
  13 F= -.65772573E+03 E0= -.65771399E+03  d E =-.657726E+03
  14 F= -.65772590E+03 E0= -.65771417E+03  d E =-.657726E+03
  15 F= -.65772560E+03 E0= -.65771387E+03  d E =-.657726E+03
  16 F= -.65772685E+03 E0= -.65771511E+03  d E =-.657727E+03
  17 F= -.65772789E+03 E0= -.65771615E+03  d E =-.657728E+03
  18 F= -.65772876E+03 E0= -.65771705E+03  d E =-.657729E+03
  19 F= -.65769871E+03 E0= -.65768715E+03  d E =-.657699E+03
   1 F= -.65772948E+03 E0= -.65771778E+03  d E =-.234101E-01

       N       E                     dE             d eps       ncg     rms          rms(c)
...
DAV:  33    -0.657732361438E+03    0.71820E-03   -0.77489E-05  2544   0.826E-02    0.324E-02
DAV:  34    -0.657731451114E+03    0.91032E-03   -0.39601E-04  3112   0.104E-01    0.351E-02
DAV:  35    -0.657731149230E+03    0.30188E-03   -0.57567E-04  2768   0.672E-02    0.343E-02
DAV:  36    -0.657730457960E+03    0.69127E-03   -0.87721E-05  2584   0.955E-02    0.231E-02
DAV:  37    -0.657729470310E+03    0.98765E-03   -0.73281E-04  3504   0.179E-01    0.360E-02
DAV:  38    -0.657729480815E+03   -0.10505E-04   -0.17306E-03  2848   0.727E-02
   1 F= -.65772948E+03 E0= -.65771778E+03  d E =-.234101E-01

  free  energy   TOTEN  =      -657.72948082 eV
  energy  without entropy=     -657.70607071  energy(sigma->0) =     -657.71777576
```

It started from PET-MAD's structure, slightly shaken. In 21 steps F fell by 0.32 eV, E0 ended at −657.7178 eV, and the largest force ended at 0.145 eV/Å. The relaxation and the second sampling of k took 98 min of wall time on 16 CPU cores.

Its atoms are H 1 to 88, Si 89 to 91 and Mo 92 to 104. These are the relaxed atoms nearest to the defect, and any others that moved far.

| Atom | From the defect (Å) | Offset x, y, z (Å) | Moved (Å) |
|---|---|---|---|
| Mo98 (the defect's) | 0.00 | 0.00 0.00 0.00 | 0.04 |
| H88 | 1.73 | 0.01 −0.01 −1.73 | 0.28 |
| H51 | 1.95 | 1.94 0.00 −0.19 | 0.09 |
| H48 | 1.95 | 0.00 −1.94 −0.19 | 0.10 |
| H7 | 1.95 | −1.94 0.00 −0.19 | 0.09 |
| H4 | 1.95 | 0.00 1.94 −0.19 | 0.09 |
| Mo101 | 2.60 | 2.05 0.00 1.60 | 0.02 |
| Mo103 | 2.60 | 0.00 −2.05 1.60 | 0.03 |
| Mo96 | 2.60 | 0.00 2.05 1.60 | 0.02 |
| Mo94 | 2.60 | −2.05 0.00 1.60 | 0.03 |
| H50 | 3.25 | 2.03 −2.03 1.53 | 0.09 |
| H6 | 3.25 | 2.03 2.03 1.53 | 0.10 |
| H74 | 3.34 | 1.84 −1.71 −2.20 | 0.39 |
| H30 | 3.35 | −1.77 −1.75 −2.23 | 0.22 |
| H38 | 3.40 | −1.79 1.75 −2.30 | 0.46 |

E_defect − E_perfect = −657.7178 − (−642.7622) = −14.956 eV.

With the second sampling of k the same atoms gave this.

```
   1 F= -.65764186E+03 E0= -.65761653E+03  d E =-.506625E-01
```

There the difference is −657.6165 − (−642.6717) = −14.945 eV, which is the one used, as that mesh is denser. The error bar is √(0.011² + 0.005²), which is rounded to 0.01 eV.

Against the pure elements, E_f = −14.945 + (−8.702) − (−25.886) = 2.24 ± 0.01 eV. It becomes 2.24 + (−0.71) − (−0.12) = 1.65 eV when Si-rich and 2.24 + (−1.27) − (0.07) = 0.90 eV when Si-poor.

#### The Mo-on-H antisite, on site H7

##### Charge 0

VASP printed this energy after each step of the relaxation, in eV, and then these last iterations.

```
   1 F= -.66246719E+03 E0= -.66243992E+03  d E =-.545416E-01
   1 F= -.66269676E+03 E0= -.66267219E+03  d E =-.662697E+03
   2 F= -.66271213E+03 E0= -.66268791E+03  d E =-.662712E+03
   3 F= -.66280022E+03 E0= -.66277592E+03  d E =-.662800E+03
   4 F= -.66283547E+03 E0= -.66281069E+03  d E =-.662835E+03
   5 F= -.66288263E+03 E0= -.66285874E+03  d E =-.662883E+03
   6 F= -.66290319E+03 E0= -.66288088E+03  d E =-.662903E+03
   7 F= -.66291957E+03 E0= -.66289680E+03  d E =-.662920E+03
   8 F= -.66293075E+03 E0= -.66290764E+03  d E =-.662931E+03
   9 F= -.66294118E+03 E0= -.66291897E+03  d E =-.662941E+03
  10 F= -.66294411E+03 E0= -.66292333E+03  d E =-.662944E+03
  11 F= -.66294986E+03 E0= -.66292868E+03  d E =-.662950E+03
  12 F= -.66295285E+03 E0= -.66293160E+03  d E =-.662953E+03
  13 F= -.66295770E+03 E0= -.66293691E+03  d E =-.662958E+03
  14 F= -.66295005E+03 E0= -.66292968E+03  d E =-.662950E+03
  15 F= -.66296201E+03 E0= -.66294162E+03  d E =-.662962E+03
  16 F= -.66296066E+03 E0= -.66294005E+03  d E =-.662961E+03
  17 F= -.66296343E+03 E0= -.66294296E+03  d E =-.662963E+03
  18 F= -.66296349E+03 E0= -.66294313E+03  d E =-.662963E+03
   1 F= -.66296591E+03 E0= -.66294553E+03  d E =-.407519E-01

       N       E                     dE             d eps       ncg     rms          rms(c)
...
DAV:   4    -0.662968988489E+03    0.23402E-01   -0.69514E-02  4312   0.117E+00    0.418E-01
DAV:   5    -0.662968544843E+03    0.44365E-03   -0.26198E-02  4408   0.828E-01    0.300E-01
DAV:   6    -0.662966783561E+03    0.17613E-02   -0.74868E-03  4344   0.463E-01    0.153E-01
DAV:   7    -0.662966400409E+03    0.38315E-03   -0.19394E-03  4216   0.243E-01    0.102E-01
DAV:   8    -0.662966081051E+03    0.31936E-03   -0.86867E-04  3528   0.179E-01    0.447E-02
DAV:   9    -0.662965906765E+03    0.17429E-03   -0.19269E-04  2360   0.831E-02
   1 F= -.66296591E+03 E0= -.66294553E+03  d E =-.407519E-01

  free  energy   TOTEN  =      -662.96590676 eV
  energy  without entropy=     -662.92515488  energy(sigma->0) =     -662.94553082
```

It started from PET-MAD's structure, slightly shaken. In 20 steps F fell by 0.50 eV, E0 ended at −662.9455 eV, and the largest force ended at 0.064 eV/Å. The relaxation and the second sampling of k took 80 min of wall time on 16 CPU cores.

Its atoms are H 1 to 87, Si 88 to 91 and Mo 92 to 104. These are the relaxed atoms nearest to the defect, and any others that moved far.

| Atom | From the defect (Å) | Offset x, y, z (Å) | Moved (Å) |
|---|---|---|---|
| Mo98 (the defect's) | 0.00 | 0.00 0.00 0.00 | 1.59 |
| H87 | 1.84 | −1.13 1.12 −0.92 | 0.74 |
| H38 | 1.85 | 0.01 −0.53 −1.78 | 0.29 |
| H73 | 1.89 | 0.74 −0.91 −1.48 | 0.71 |
| H48 | 1.90 | −1.74 −0.75 0.20 | 0.30 |
| H44 | 2.03 | 1.52 1.12 −0.75 | 0.89 |
| H50 | 2.13 | 0.33 −0.56 2.03 | 0.07 |
| Si90 | 2.37 | −1.65 1.57 0.67 | 0.13 |
| H4 | 2.65 | 2.50 −0.78 0.37 | 0.32 |
| Si88 | 2.70 | 2.17 1.45 0.68 | 0.17 |
| H7 | 2.73 | 0.67 −2.64 0.22 | 0.45 |
| Mo101 | 2.76 | 0.29 1.50 2.30 | 0.15 |
| Mo103 | 2.79 | −1.73 −0.54 2.13 | 0.05 |
| Mo96 | 3.19 | 2.32 −0.56 2.11 | 0.06 |

E_defect − E_perfect = −662.9455 − (−642.7622) = −20.183 eV.

With the second sampling of k the same atoms gave this.

```
   1 F= -.66291960E+03 E0= -.66289950E+03  d E =-.401922E-01
```

There the difference is −662.8995 − (−642.6717) = −20.228 eV, which is the one used, as that mesh is denser. The error bar is √(0.044² + 0.002²), which is rounded to 0.05 eV.

Against the pure elements, E_f = −20.228 − (−25.886) + (−3.399) = 2.26 ± 0.05 eV. It becomes 2.26 − (−0.12) + (0.07) = 2.45 eV when Si-rich and 2.26 − (0.07) + (0.07) = 2.26 eV when Si-poor.

#### The H vacancy, on site H8

##### Charge 0

VASP printed this energy after each step of the relaxation, in eV, and then these last iterations.

```
   1 F= -.63862602E+03 E0= -.63860931E+03  d E =-.334128E-01
   1 F= -.63869418E+03 E0= -.63867842E+03  d E =-.638694E+03
   2 F= -.63869669E+03 E0= -.63868095E+03  d E =-.638697E+03
   3 F= -.63871320E+03 E0= -.63869748E+03  d E =-.638713E+03
   4 F= -.63871426E+03 E0= -.63869883E+03  d E =-.638714E+03
   5 F= -.63871863E+03 E0= -.63870332E+03  d E =-.638719E+03
   6 F= -.63872010E+03 E0= -.63870493E+03  d E =-.638720E+03
   7 F= -.63872144E+03 E0= -.63870653E+03  d E =-.638721E+03
   8 F= -.63871773E+03 E0= -.63870336E+03  d E =-.638718E+03
   9 F= -.63872282E+03 E0= -.63870802E+03  d E =-.638723E+03
  10 F= -.63872281E+03 E0= -.63870766E+03  d E =-.638723E+03
  11 F= -.63872405E+03 E0= -.63870896E+03  d E =-.638724E+03
  12 F= -.63872447E+03 E0= -.63870947E+03  d E =-.638724E+03
   1 F= -.63873053E+03 E0= -.63871553E+03  d E =-.299995E-01

       N       E                     dE             d eps       ncg     rms          rms(c)
...
DAV:   4    -0.638736649852E+03    0.79838E-02   -0.56063E-02  4056   0.893E-01    0.572E-01
DAV:   5    -0.638732898389E+03    0.37515E-02   -0.15812E-02  4064   0.684E-01    0.355E-01
DAV:   6    -0.638732965844E+03   -0.67455E-04   -0.32082E-03  3976   0.308E-01    0.268E-01
DAV:   7    -0.638731744963E+03    0.12209E-02   -0.27752E-03  4216   0.331E-01    0.158E-01
DAV:   8    -0.638730730245E+03    0.10147E-02   -0.17189E-03  3888   0.248E-01    0.604E-02
DAV:   9    -0.638730529757E+03    0.20049E-03   -0.42692E-04  2864   0.865E-02
   1 F= -.63873053E+03 E0= -.63871553E+03  d E =-.299995E-01

  free  energy   TOTEN  =      -638.73052976 eV
  energy  without entropy=     -638.70053029  energy(sigma->0) =     -638.71553003
```

It started from PET-MAD's structure, slightly shaken. In 14 steps F fell by 0.10 eV, E0 ended at −638.7155 eV, and the largest force ended at 0.118 eV/Å. The relaxation and the second sampling of k took 66 min of wall time on 16 CPU cores.

Its atoms are H 1 to 87, Si 88 to 91 and Mo 92 to 103. These are the relaxed atoms nearest to the defect, and any others that moved far.

| Atom | From the defect (Å) | Offset x, y, z (Å) | Moved (Å) |
|---|---|---|---|
| Mo99 | 1.87 | 0.00 0.00 −1.87 | 0.13 |
| Si89 | 2.02 | −2.01 0.00 −0.18 | 0.02 |
| Si91 | 2.02 | 2.01 0.01 −0.18 | 0.02 |
| H86 | 2.33 | 1.93 0.00 1.30 | 0.10 |
| H43 | 2.34 | −1.94 0.00 1.30 | 0.09 |
| H3 | 2.58 | 0.00 −2.04 −1.58 | 0.02 |
| H47 | 2.59 | 0.00 2.05 −1.58 | 0.02 |
| H27 | 2.85 | 0.20 −1.84 2.16 | 0.08 |
| H78 | 2.86 | −0.26 1.80 2.21 | 0.07 |
| H49 | 2.87 | 2.03 2.03 0.04 | 0.04 |
| H5 | 2.87 | −2.03 2.03 0.04 | 0.04 |
| H70 | 3.22 | 0.23 2.36 2.18 | 0.10 |
| H35 | 3.29 | −0.30 −2.39 2.24 | 0.10 |
| Mo95 | 3.33 | 2.03 −2.03 −1.69 | 0.05 |

E_defect − E_perfect = −638.7155 − (−642.7622) = 4.047 eV.

With the second sampling of k the same atoms gave this.

```
   1 F= -.63867785E+03 E0= -.63866106E+03  d E =-.335848E-01
```

There the difference is −638.6611 − (−642.6717) = 4.011 eV, which is the one used, as that mesh is denser. The error bar is √(0.036² + 0.008²), which is rounded to 0.04 eV.

Against the pure elements, E_f = 4.011 + (−3.399) = 0.61 ± 0.04 eV. It becomes 0.61 + (0.07) = 0.68 eV when Si-rich and 0.61 + (0.07) = 0.68 eV when Si-poor.

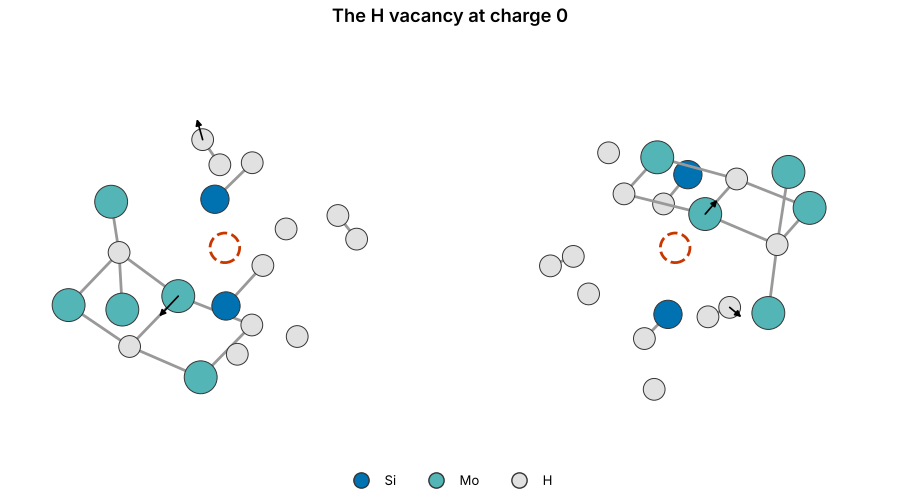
The relaxed atoms within 4.2 Å of the H vacancy at charge 0, in two views. The dashed ring is the site that was emptied. An arrow starts at an atom's new place and shows the move that brought it there, 6 times enlarged, where that is over 0.1 Å.

#### The H interstitial, from void 7

##### Charge 0

VASP printed this energy after each step of the relaxation, in eV, and then these last iterations.

```
   1 F= -.64378401E+03 E0= -.64377262E+03  d E =-.227896E-01
   1 F= -.64448969E+03 E0= -.64447726E+03  d E =-.644490E+03
   2 F= -.64480096E+03 E0= -.64478915E+03  d E =-.644801E+03
   3 F= -.64504778E+03 E0= -.64503842E+03  d E =-.645048E+03
   4 F= -.64528974E+03 E0= -.64528199E+03  d E =-.645290E+03
   5 F= -.64548595E+03 E0= -.64547860E+03  d E =-.645486E+03
   6 F= -.64563691E+03 E0= -.64563001E+03  d E =-.645637E+03
   7 F= -.64575745E+03 E0= -.64575034E+03  d E =-.645757E+03
   8 F= -.64584133E+03 E0= -.64583285E+03  d E =-.645841E+03
   9 F= -.64587920E+03 E0= -.64587064E+03  d E =-.645879E+03
  10 F= -.64590073E+03 E0= -.64589226E+03  d E =-.645901E+03
  11 F= -.64591450E+03 E0= -.64590584E+03  d E =-.645914E+03
  12 F= -.64592172E+03 E0= -.64591293E+03  d E =-.645922E+03
  13 F= -.64592704E+03 E0= -.64591828E+03  d E =-.645927E+03
  14 F= -.64593221E+03 E0= -.64592355E+03  d E =-.645932E+03
  15 F= -.64593722E+03 E0= -.64592871E+03  d E =-.645937E+03
  16 F= -.64594199E+03 E0= -.64593358E+03  d E =-.645942E+03
  17 F= -.64594518E+03 E0= -.64593684E+03  d E =-.645945E+03
  18 F= -.64594841E+03 E0= -.64593996E+03  d E =-.645948E+03
   1 F= -.64595160E+03 E0= -.64594285E+03  d E =-.175130E-01

       N       E                     dE             d eps       ncg     rms          rms(c)
...
DAV:   4    -0.645959844179E+03   -0.62728E-02   -0.98570E-02  4064   0.125E+00    0.708E-01
DAV:   5    -0.645953549638E+03    0.62945E-02   -0.28624E-02  4104   0.857E-01    0.398E-01
DAV:   6    -0.645953528168E+03    0.21471E-04   -0.52215E-03  4016   0.338E-01    0.329E-01
DAV:   7    -0.645953086587E+03    0.44158E-03   -0.25162E-03  3984   0.294E-01    0.200E-01
DAV:   8    -0.645951808264E+03    0.12783E-02   -0.20090E-03  4160   0.278E-01    0.563E-02
DAV:   9    -0.645951603755E+03    0.20451E-03   -0.72296E-04  3448   0.997E-02
   1 F= -.64595160E+03 E0= -.64594285E+03  d E =-.175130E-01

  free  energy   TOTEN  =      -645.95160376 eV
  energy  without entropy=     -645.93409072  energy(sigma->0) =     -645.94284724
```

It started from PET-MAD's structure, slightly shaken. In 20 steps F fell by 2.17 eV, E0 ended at −645.9429 eV, and the largest force ended at 0.121 eV/Å. The relaxation and the second sampling of k took 105 min of wall time on 16 CPU cores.

Its atoms are H 1 to 89, Si 90 to 93 and Mo 94 to 105. These are the relaxed atoms nearest to the defect, and any others that moved far.

| Atom | From the defect (Å) | Offset x, y, z (Å) | Moved (Å) |
|---|---|---|---|
| H89 (the defect's) | 0.00 | 0.00 0.00 0.00 |  |
| H82 | 0.75 | −0.14 0.25 0.69 | 0.77 |
| H32 | 2.80 | 1.77 −1.50 −1.56 | 0.60 |
| H24 | 2.97 | −0.16 0.47 −2.93 | 0.28 |
| H88 | 3.02 | −1.98 −2.01 1.05 | 0.12 |
| H44 | 3.03 | 2.02 −1.96 1.11 | 0.06 |
| H51 | 3.06 | −0.06 −1.93 2.37 | 0.02 |
| H48 | 3.11 | 2.00 0.12 2.37 | 0.04 |
| H76 | 3.18 | −2.05 −1.93 −1.47 | 0.15 |
| H4 | 3.22 | −2.18 −0.19 2.37 | 0.29 |
| H30 | 3.26 | −0.95 1.01 2.95 | 2.76 |
| H40 | 3.27 | −1.62 2.27 −1.70 | 0.64 |
| H7 | 3.27 | 0.25 2.24 2.37 | 0.32 |
| H34 | 3.30 | −0.09 −0.17 −3.29 | 0.27 |
| H84 | 3.44 | 1.48 2.54 −1.80 | 0.46 |

E_defect − E_perfect = −645.9429 − (−642.7622) = −3.181 eV.

With the second sampling of k the same atoms gave this.

```
   1 F= -.64578549E+03 E0= -.64575878E+03  d E =-.534148E-01
```

There the difference is −645.7588 − (−642.6717) = −3.087 eV, which is the one used, as that mesh is denser. The error bar is √(0.094² + 0.010²), which is rounded to 0.10 eV.

Against the pure elements, E_f = −3.087 − (−3.399) = 0.31 ± 0.10 eV. It becomes 0.31 − (0.07) = 0.24 eV when Si-rich and 0.31 − (0.07) = 0.24 eV when Si-poor.

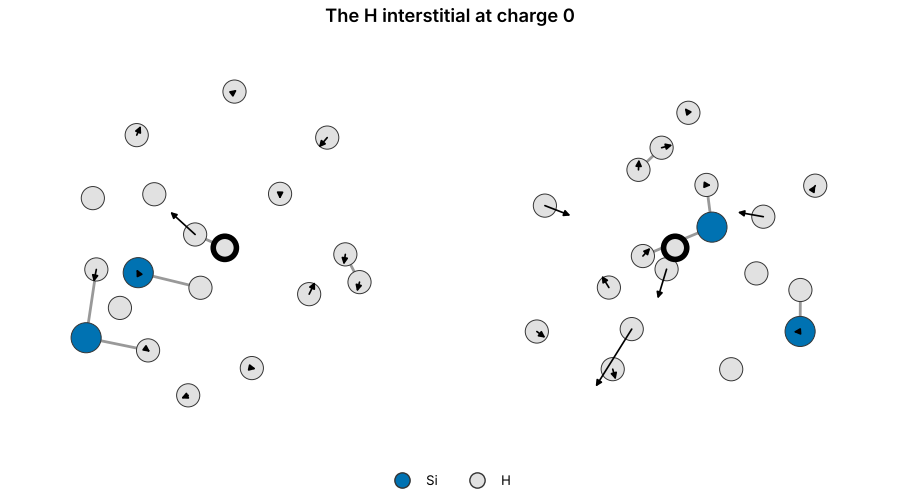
The relaxed atoms within 3.9 Å of the H interstitial at charge 0, in two views. The defect's own atom has a thick black ring. An arrow starts at an atom's new place and shows the move that brought it there, at true scale, where that is over 0.1 Å.

#### The H-on-Si antisite, on site Si2

##### Charge 0

VASP printed this energy after each step of the relaxation, in eV, and then these last iterations.

```
   1 F= -.63423275E+03 E0= -.63420127E+03  d E =-.629618E-01
   1 F= -.63439868E+03 E0= -.63437967E+03  d E =-.634399E+03
   2 F= -.63440035E+03 E0= -.63438390E+03  d E =-.634400E+03
   3 F= -.63448424E+03 E0= -.63446882E+03  d E =-.634484E+03
   4 F= -.63451896E+03 E0= -.63450363E+03  d E =-.634519E+03
   5 F= -.63459655E+03 E0= -.63458063E+03  d E =-.634597E+03
   6 F= -.63454711E+03 E0= -.63452674E+03  d E =-.634547E+03
   7 F= -.63461591E+03 E0= -.63459734E+03  d E =-.634616E+03
   8 F= -.63462650E+03 E0= -.63460660E+03  d E =-.634626E+03
   9 F= -.63462773E+03 E0= -.63460689E+03  d E =-.634628E+03
  10 F= -.63463191E+03 E0= -.63461116E+03  d E =-.634632E+03
  11 F= -.63463185E+03 E0= -.63461145E+03  d E =-.634632E+03
  12 F= -.63463357E+03 E0= -.63461299E+03  d E =-.634634E+03
  13 F= -.63462630E+03 E0= -.63460481E+03  d E =-.634626E+03
  14 F= -.63463521E+03 E0= -.63461424E+03  d E =-.634635E+03
  15 F= -.63463496E+03 E0= -.63461450E+03  d E =-.634635E+03
  16 F= -.63463596E+03 E0= -.63461538E+03  d E =-.634636E+03
  17 F= -.63463589E+03 E0= -.63461481E+03  d E =-.634636E+03
   1 F= -.63464009E+03 E0= -.63461910E+03  d E =-.419813E-01

       N       E                     dE             d eps       ncg     rms          rms(c)
...
DAV:   3    -0.634641256681E+03    0.19173E+00   -0.42762E-01  4232   0.270E+00    0.519E-01
DAV:   4    -0.634642851817E+03   -0.15951E-02   -0.35478E-02  3936   0.602E-01    0.348E-01
DAV:   5    -0.634641283171E+03    0.15686E-02   -0.83959E-03  4208   0.460E-01    0.260E-01
DAV:   6    -0.634641207941E+03    0.75230E-04   -0.29491E-03  4160   0.314E-01    0.236E-01
DAV:   7    -0.634640261942E+03    0.94600E-03   -0.15224E-03  3992   0.244E-01    0.725E-02
DAV:   8    -0.634640090660E+03    0.17128E-03   -0.56761E-04  3120   0.123E-01
   1 F= -.63464009E+03 E0= -.63461910E+03  d E =-.419813E-01

  free  energy   TOTEN  =      -634.64009066 eV
  energy  without entropy=     -634.59810936  energy(sigma->0) =     -634.61910001
```

It started from PET-MAD's structure, slightly shaken. In 19 steps F fell by 0.41 eV, E0 ended at −634.6191 eV, and the largest force ended at 0.079 eV/Å. The relaxation and the second sampling of k took 112 min of wall time on 16 CPU cores.

Its atoms are H 1 to 89, Si 90 to 92 and Mo 93 to 104. These are the relaxed atoms nearest to the defect, and any others that moved far.

| Atom | From the defect (Å) | Offset x, y, z (Å) | Moved (Å) |
|---|---|---|---|
| H89 (the defect's) | 0.00 | 0.00 0.00 0.00 | 1.42 |
| H87 | 0.74 | −0.06 0.00 0.74 | 0.67 |
| H8 | 2.52 | 2.18 −0.01 −1.27 | 0.24 |
| H49 | 2.57 | −0.08 2.24 −1.26 | 0.23 |
| H5 | 2.60 | −0.08 −2.27 −1.26 | 0.22 |
| H52 | 2.65 | −2.33 −0.01 −1.26 | 0.22 |
| H35 | 2.65 | 1.70 1.80 0.96 | 0.08 |
| H27 | 2.69 | −1.82 −1.75 0.92 | 0.08 |
| H71 | 2.98 | −1.91 2.11 0.89 | 0.15 |
| H79 | 3.11 | 1.63 −2.33 1.27 | 0.32 |
| H77 | 3.21 | −0.64 0.17 3.14 | 0.39 |
| H41 | 3.28 | −0.12 −0.35 3.26 | 0.36 |
| Mo94 | 3.66 | 2.04 0.11 −3.03 | 0.18 |
| H3 | 3.67 | 1.95 2.02 −2.36 | 0.45 |
| Mo93 | 5.95 | 1.95 2.02 −5.25 | 0.37 |

E_defect − E_perfect = −634.6191 − (−642.7622) = 8.143 eV.

With the second sampling of k the same atoms gave this.

```
   1 F= -.63463817E+03 E0= -.63461907E+03  d E =-.382065E-01
```

There the difference is −634.6191 − (−642.6717) = 8.053 eV, which is the one used, as that mesh is denser. The error bar is √(0.090² + 0.002²), which is rounded to 0.09 eV.

Against the pure elements, E_f = 8.053 + (−8.702) − (−3.399) = 2.75 ± 0.09 eV. It becomes 2.75 + (−0.71) − (0.07) = 1.97 eV when Si-rich and 2.75 + (−1.27) − (0.07) = 1.41 eV when Si-poor.

#### The H-on-Mo antisite, on site Mo4

##### Charge 0

VASP printed this energy after each step of the relaxation, in eV, and then these last iterations.

```
   1 F= -.61804503E+03 E0= -.61802601E+03  d E =-.380337E-01
   1 F= -.61818363E+03 E0= -.61816662E+03  d E =-.618184E+03
   2 F= -.61824769E+03 E0= -.61823075E+03  d E =-.618248E+03
   3 F= -.61828886E+03 E0= -.61827143E+03  d E =-.618289E+03
   4 F= -.61831950E+03 E0= -.61830212E+03  d E =-.618319E+03
   5 F= -.61834438E+03 E0= -.61832700E+03  d E =-.618344E+03
   6 F= -.61836840E+03 E0= -.61835114E+03  d E =-.618368E+03
   7 F= -.61837904E+03 E0= -.61836215E+03  d E =-.618379E+03
   8 F= -.61840034E+03 E0= -.61838272E+03  d E =-.618400E+03
   9 F= -.61840739E+03 E0= -.61839034E+03  d E =-.618407E+03
  10 F= -.61841631E+03 E0= -.61839960E+03  d E =-.618416E+03
  11 F= -.61842235E+03 E0= -.61840596E+03  d E =-.618422E+03
  12 F= -.61842789E+03 E0= -.61841143E+03  d E =-.618428E+03
  13 F= -.61842488E+03 E0= -.61840835E+03  d E =-.618425E+03
  14 F= -.61843344E+03 E0= -.61841688E+03  d E =-.618433E+03
  15 F= -.61843292E+03 E0= -.61841675E+03  d E =-.618433E+03
  16 F= -.61843545E+03 E0= -.61841921E+03  d E =-.618435E+03
  17 F= -.61843210E+03 E0= -.61841553E+03  d E =-.618432E+03
  18 F= -.61843759E+03 E0= -.61842129E+03  d E =-.618438E+03
   1 F= -.61843739E+03 E0= -.61842142E+03  d E =-.319287E-01

       N       E                     dE             d eps       ncg     rms          rms(c)
...
DAV:  15    -0.618440099155E+03    0.14286E-02   -0.96338E-04  3328   0.201E-01    0.264E-02
DAV:  16    -0.618439575072E+03    0.52408E-03   -0.17141E-03  2960   0.130E-01    0.246E-02
DAV:  17    -0.618438995354E+03    0.57972E-03   -0.65341E-04  2664   0.105E-01    0.257E-02
DAV:  18    -0.618438068149E+03    0.92720E-03   -0.39877E-04  2920   0.170E-01    0.263E-02
DAV:  19    -0.618437370478E+03    0.69767E-03   -0.79877E-04  3072   0.190E-01    0.245E-02
DAV:  20    -0.618437388184E+03   -0.17706E-04   -0.19033E-03  2712   0.919E-02
   1 F= -.61843739E+03 E0= -.61842142E+03  d E =-.319287E-01

  free  energy   TOTEN  =      -618.43738818 eV
  energy  without entropy=     -618.40545953  energy(sigma->0) =     -618.42142386
```

It started from PET-MAD's structure, slightly shaken. In 20 steps F fell by 0.39 eV, E0 ended at −618.4214 eV, and the largest force ended at 0.061 eV/Å. The relaxation and the second sampling of k took 75 min of wall time on 16 CPU cores.

Its atoms are H 1 to 89, Si 90 to 93 and Mo 94 to 104. These are the relaxed atoms nearest to the defect, and any others that moved far.

| Atom | From the defect (Å) | Offset x, y, z (Å) | Moved (Å) |
|---|---|---|---|
| H89 (the defect's) | 0.00 | 0.00 0.00 0.00 | 1.22 |
| Mo95 | 1.91 | −1.64 0.80 0.56 | 0.23 |
| H46 | 1.97 | 0.28 −1.23 −1.51 | 0.15 |
| Mo99 | 1.98 | 0.19 0.98 −1.71 | 0.09 |
| Mo101 | 2.09 | 1.90 0.74 0.46 | 0.40 |
| H47 | 2.40 | −1.93 −1.23 0.71 | 0.18 |
| Mo100 | 2.47 | −1.80 −1.15 −1.24 | 0.17 |
| H1 | 2.54 | −1.86 0.93 −1.47 | 0.06 |
| H8 | 2.60 | −1.21 0.38 2.27 | 0.83 |
| H3 | 2.62 | 2.31 −1.19 0.37 | 0.32 |
| Si91 | 2.64 | 0.19 1.33 2.28 | 0.45 |
| H52 | 2.67 | 1.50 0.32 2.18 | 0.97 |
| H45 | 2.86 | 2.28 0.87 −1.49 | 0.08 |
| H49 | 2.90 | 1.30 −2.11 1.50 | 1.67 |
| Si93 | 3.45 | −0.01 −3.03 1.66 | 0.46 |
| H43 | 4.01 | 0.24 1.37 3.76 | 0.49 |
| H87 | 4.16 | −0.09 −2.73 3.13 | 0.64 |
| H79 | 5.39 | −2.14 −1.09 4.82 | 0.49 |

E_defect − E_perfect = −618.4214 − (−642.7622) = 24.341 eV.

With the second sampling of k the same atoms gave this.

```
   1 F= -.61840724E+03 E0= -.61838990E+03  d E =-.346678E-01
```

There the difference is −618.3899 − (−642.6717) = 24.282 eV, which is the one used, as that mesh is denser. The error bar is √(0.059² + 0.002²), which is rounded to 0.06 eV.

Against the pure elements, E_f = 24.282 + (−25.886) − (−3.399) = 1.79 ± 0.06 eV. It becomes 1.79 + (−0.12) − (0.07) = 1.61 eV when Si-rich and 1.79 + (0.07) − (0.07) = 1.79 eV when Si-poor.

### All the formation energies

| Defect | Si-rich (eV) | Si-poor (eV) | Error bar (eV) |
|---|---|---|---|
| Si vacancy | 1.39 | 0.83 | 0.08 |
| Si interstitial | 2.70 | 3.26 | 0.01 |
| Si-on-Mo antisite | 1.53 | 2.28 | 0.03 |
| Si-on-H antisite | 1.40 | 1.97 | 0.10 |
| Mo vacancy | 1.94 | 2.13 | 0.02 |
| Mo interstitial | 1.89 | 1.71 | 0.01 |
| Mo-on-Si antisite | 1.65 | 0.90 | 0.01 |
| Mo-on-H antisite | 2.45 | 2.26 | 0.05 |
| H vacancy | 0.68 | 0.68 | 0.04 |
| H interstitial | 0.24 | 0.24 | 0.10 |
| H-on-Si antisite | 1.97 | 1.41 | 0.09 |
| H-on-Mo antisite | 1.61 | 1.79 | 0.06 |

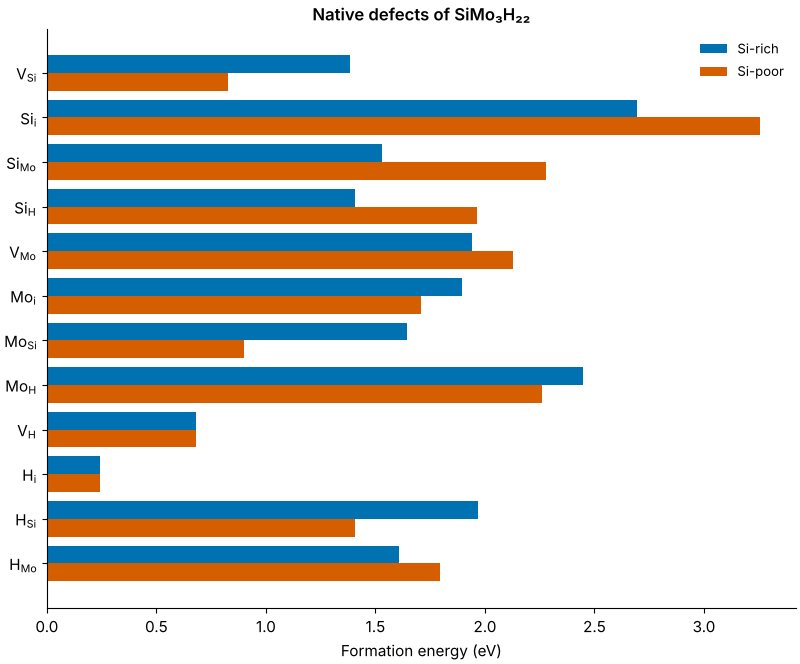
Each defect's formation energy under Si-rich and Si-poor conditions. V is a vacancy. A subscript i marks an interstitial. A pair of elements is an atom of the first on a site of the second.

### Disorder that keeps the composition

A set of defects that keeps the composition has an energy that depends on no chemical potential. Its members are far apart. In its error bar their changes with k add with their signs.

| Set | Defects | Their E_f against the pure elements (eV) | Sum (eV) | For each defect (eV) |
|---|---|---|---|---|
| H Frenkel pair | H vacancy, H interstitial | (0.61) + (0.31) | 0.92 ± 0.06 | 0.46 |
| Schottky set | 22 × H vacancy, 3 × Mo vacancy, Si vacancy | 22 × (0.61) + 3 × (2.06) + (2.10), with 26 atoms returned to the crystal at 0.018 each | 22.20 ± 0.95 | 0.85 |
| Si–Mo exchange | Si-on-Mo antisite, Mo-on-Si antisite | (0.93) + (2.24) | 3.17 ± 0.02 | 1.59 |
| Si–H exchange | Si-on-H antisite, H-on-Si antisite | (0.62) + (2.75) | 3.37 ± 0.20 | 1.69 |
| Mo Frenkel pair | Mo vacancy, Mo interstitial | (2.06) + (1.78) | 3.84 ± 0.03 | 1.92 |
| Mo–H exchange | Mo-on-H antisite, H-on-Mo antisite | (2.26) + (1.79) | 4.05 ± 0.11 | 2.03 |
| Si Frenkel pair | Si vacancy, Si interstitial | (2.10) + (1.98) | 4.08 ± 0.08 | 2.04 |

### Limits

The supercell has 104 atoms, and no larger one was tried. Each kind was calculated on one site, from one start. Clusters and impurities are left out, so the cheapest defect is only that among defects of single atoms. The crystal has covalent Si–H bonds, so a defect of a whole bonded group, which wasn't tried, could be cheaper. In 4 of the states that count the energy had nearly stopped falling, but a force of over 0.1 eV/Å was left. The error bars cover the k-points, and the unfinished relaxation, and leave out the cell's size, the functional and any lower minimum that no start found.
